# Simulated properties of BaEuZnBr6, polymorph S299

The nominal charges in BaEuZnBr6 are Ba +2, Eu +2, Zn +2 and Br -1. A structure search gave the polymorphs and their orderings their names. “The learned potential” is the interatomic potential of that search. These logs supplement a report on the compound, whose other calculations supply the inputs that aren't derived here.

S322, an ordered state of polymorph S299, as relaxed in r²SCAN+rVV10 with no U, in fractional coordinates:
P21212; a 6.943, b 7.327, c 11.925, α 90.0, β 90.0, γ 90.0
Ba 2a 0.000 0.000 0.835
Eu 2b 0.000 0.500 0.538
Zn 2a 0.000 0.000 0.180
Br 4c 0.183 0.799 0.060
Br 4c 0.720 0.325 0.383
Br 4c 0.273 0.681 0.714
Ba has 8 Br at 3.28–3.35 Å; Eu has 6 Br at 2.97–3.13 Å; Zn has 4 Br at 2.41–2.42 Å.
By those neighbours, the Ba polyhedra share corners with one another and form sheets; the Eu polyhedra share corners with one another and form sheets; no two Zn share an anion. All the bonds between cations and anions together form a three-dimensional network.

A calculation below may use another cell or other axes, or relax the structure again.

## Thermal expansion and heat capacity of polymorph S299

The phonons here are calculated in the learned interatomic potential that was used for the structure search.

A harmonic crystal doesn't expand. A real one does because its frequencies change with strain, so that straining it can lower the phonons' free energy at the cost of some elastic energy. Two routes are taken. The first expands to first order about the static structure, which gives every direction. The second finds the least of the free energy over several volumes, which also gives the bulk modulus against temperature, but it keeps the static shape of the cell at each volume. Neither includes the change of frequency that the phonons' own amplitudes bring.

### Polymorph S299

The structure (P2_12_12, 18 atoms) was taken from DFT and relaxed again in the learned potential, since phonons need a structure at rest in the forces that are used. Its volume went from 33.701 to 33.490 Å³ per atom, a change of −0.6%, and the furthest that an atom moved within the cell was 0.029 Å. The conventional cell is then a = 6.951, b = 7.324 and c = 11.842 Å, with α = 90.0°, β = 90.0° and γ = 90.0°.

The force constants come from moving each of the 18 atoms of the primitive cell by ±0.02 Å along three axes, in a supercell of 144 atoms whose shortest repeat is 18.3 Å. On a mesh of 12×12×6 wave vectors, which avoids Γ, the frequencies reach 6.87 THz and average 2.97 THz. The lowest is 0.09 THz, so none on this mesh is imaginary.

The softest interpolated modes were calculated again in supercells that hold their wave vectors, which are given in the conventional cell's reciprocal axes.

| q | Atoms in the supercell | Lowest mode as interpolated (THz) | Calculated directly (THz) |
| --- | --- | --- | --- |
| (0, 0, −1/8) | 144 | 0.07i | 0.05 |
| (0, 1/8, 0) | 144 | 0.14i | 0.12 |

The mesh's modes are spread as follows, per atom of the crystal. Each mode is divided among the elements by their shares of its kinetic energy.

| Frequency (THz) | All | Zn | Br | Ba | Eu |
| --- | --- | --- | --- | --- | --- |
| 0.00 to 0.23 | 0.0036 | 0.0003 | 0.0021 | 0.0005 | 0.0006 |
| 0.23 to 0.46 | 0.0216 | 0.0015 | 0.0143 | 0.0025 | 0.0033 |
| 0.46 to 0.69 | 0.0885 | 0.0046 | 0.0600 | 0.0063 | 0.0176 |
| 0.69 to 0.92 | 0.1296 | 0.0066 | 0.0909 | 0.0104 | 0.0217 |
| 0.92 to 1.14 | 0.1404 | 0.0052 | 0.0975 | 0.0117 | 0.0260 |
| 1.14 to 1.37 | 0.1892 | 0.0084 | 0.1231 | 0.0303 | 0.0274 |
| 1.37 to 1.60 | 0.1899 | 0.0126 | 0.1205 | 0.0333 | 0.0236 |
| 1.60 to 1.83 | 0.1996 | 0.0178 | 0.1357 | 0.0225 | 0.0236 |
| 1.83 to 2.06 | 0.1862 | 0.0174 | 0.1324 | 0.0171 | 0.0192 |
| 2.06 to 2.29 | 0.1178 | 0.0103 | 0.0809 | 0.0154 | 0.0112 |
| 2.29 to 2.52 | 0.1224 | 0.0148 | 0.0835 | 0.0162 | 0.0079 |
| 2.52 to 2.75 | 0.1451 | 0.0158 | 0.0897 | 0.0278 | 0.0118 |
| 2.75 to 2.98 | 0.1507 | 0.0066 | 0.1004 | 0.0302 | 0.0135 |
| 2.98 to 3.20 | 0.1395 | 0.0066 | 0.1006 | 0.0198 | 0.0125 |
| 3.20 to 3.43 | 0.1460 | 0.0060 | 0.0965 | 0.0326 | 0.0108 |
| 3.43 to 3.66 | 0.1245 | 0.0046 | 0.0938 | 0.0165 | 0.0095 |
| 3.66 to 3.89 | 0.1199 | 0.0028 | 0.0825 | 0.0181 | 0.0166 |
| 3.89 to 4.12 | 0.1065 | 0.0023 | 0.0710 | 0.0133 | 0.0198 |
| 4.12 to 4.35 | 0.1313 | 0.0012 | 0.0976 | 0.0029 | 0.0296 |
| 4.35 to 4.58 | 0.1017 | 0.0009 | 0.0727 | 0.0032 | 0.0249 |
| 4.58 to 4.81 | 0.0015 | 0.0000 | 0.0010 | 0.0001 | 0.0004 |
| 5.26 to 5.49 | 0.1111 | 0.0006 | 0.1089 | 0.0008 | 0.0008 |
| 6.18 to 6.41 | 0.1641 | 0.0902 | 0.0728 | 0.0007 | 0.0003 |
| 6.41 to 6.64 | 0.0684 | 0.0385 | 0.0292 | 0.0007 | 0.0001 |
| 6.64 to 6.87 | 0.1008 | 0.0578 | 0.0422 | 0.0003 | 0.0005 |

#### Heat capacity and entropy

With x = hν/kT, a mode adds k·x²eˣ/(eˣ − 1)² to the heat capacity, k[x/(eˣ − 1) − ln(1 − e⁻ˣ)] to the entropy, and hν/2 + kT ln(1 − e⁻ˣ) to the free energy. These are averaged over the mesh, and given per atom. The mean square frequency is 11.78 THz², which corresponds to a Debye temperature of (h/k)·√(5⟨ν²⟩/3) = 213 K.

| T (K) | Free energy (meV) | Energy (meV) | Entropy (k) | Cv (k) | Cv (J/(g K)) |
| --- | --- | --- | --- | --- | --- |
| 0 | 18.43 | 18.43 | 0.0000 | 0.0000 | 0.0000 |
| 30 | 17.86 | 19.50 | 0.6341 | 1.0377 | 0.0931 |
| 40 | 17.17 | 20.56 | 0.9848 | 1.4057 | 0.1261 |
| 50 | 16.17 | 21.90 | 1.3316 | 1.7017 | 0.1527 |
| 75 | 12.42 | 26.16 | 2.1250 | 2.1965 | 0.1971 |
| 100 | 7.10 | 31.21 | 2.7984 | 2.4721 | 0.2218 |
| 125 | 0.44 | 36.73 | 3.3688 | 2.6330 | 0.2362 |
| 150 | −7.36 | 42.51 | 3.8583 | 2.7323 | 0.2451 |
| 200 | −25.79 | 54.55 | 4.6613 | 2.8414 | 0.2549 |
| 250 | −47.30 | 66.92 | 5.3018 | 2.8958 | 0.2598 |
| 300 | −71.32 | 79.47 | 5.8327 | 2.9265 | 0.2625 |
| 350 | −97.45 | 92.12 | 6.2853 | 2.9454 | 0.2642 |
| 400 | −125.40 | 104.84 | 6.6795 | 2.9578 | 0.2654 |
| 450 | −154.94 | 117.61 | 7.0284 | 2.9665 | 0.2661 |
| 500 | −185.91 | 130.40 | 7.3413 | 2.9727 | 0.2667 |
| 600 | −251.58 | 156.06 | 7.8841 | 2.9808 | 0.2674 |
| 700 | −321.55 | 181.77 | 8.3440 | 2.9857 | 0.2679 |
| 800 | −395.21 | 207.51 | 8.7429 | 2.9889 | 0.2681 |
| 900 | −472.10 | 233.28 | 9.0951 | 2.9911 | 0.2683 |
| 1000 | −551.86 | 259.06 | 9.4103 | 2.9927 | 0.2685 |

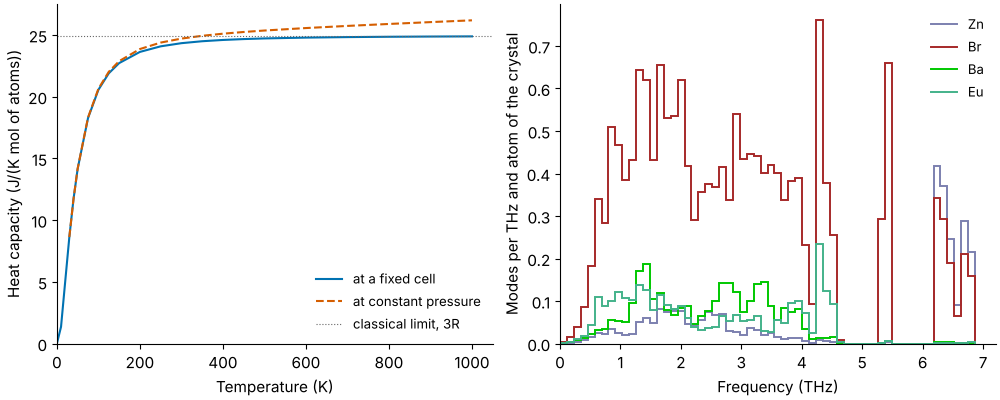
The lattice's heat capacity in S299 (left), and the density of the phonons from which it comes, divided among the elements by their shares of each mode's kinetic energy (right).

#### Stiffness

The cell was strained by ±0.6% in each of the six Voigt directions, with shears as engineering strains, and its atoms were relaxed each time. x, y and z are the Cartesian axes in which the conventional cell's unit vectors are a = (1.000, 0.000, 0.000), b = (0.000, 1.000, 0.000), c = (0.000, 0.000, 1.000). Stresses are in GPa, and positive in tension.

| Strain | xx | yy | zz | yz | xz | xy | Energy (meV/atom) | Largest shift (Å) |
| --- | --- | --- | --- | --- | --- | --- | --- | --- |
| +xx | 0.227 | 0.144 | 0.125 | 0.000 | 0.000 | 0.000 | 0.143 | 0.021 |
| −xx | −0.226 | −0.151 | −0.128 | 0.000 | 0.000 | 0.000 | 0.142 | 0.024 |
| +yy | 0.144 | 0.210 | 0.109 | 0.000 | 0.000 | 0.000 | 0.132 | 0.019 |
| −yy | −0.151 | −0.214 | −0.113 | 0.000 | 0.000 | 0.000 | 0.134 | 0.022 |
| +zz | 0.125 | 0.109 | 0.229 | 0.000 | 0.000 | 0.000 | 0.145 | 0.015 |
| −zz | −0.128 | −0.114 | −0.240 | 0.000 | 0.000 | 0.000 | 0.149 | 0.015 |
| +yz | 0.002 | 0.002 | 0.002 | 0.006 | 0.000 | 0.000 | 0.003 | 0.022 |
| −yz | 0.002 | 0.002 | 0.002 | −0.006 | 0.000 | 0.000 | 0.003 | 0.022 |
| +xz | 0.001 | 0.000 | 0.001 | 0.000 | 0.060 | 0.000 | 0.038 | 0.017 |
| −xz | 0.001 | 0.000 | 0.001 | 0.000 | −0.060 | 0.000 | 0.038 | 0.017 |
| +xy | 0.000 | 0.000 | 0.000 | 0.000 | 0.000 | 0.075 | 0.047 | 0.006 |
| −xy | 0.000 | 0.000 | 0.000 | 0.000 | 0.000 | −0.075 | 0.047 | 0.006 |

Each column of the stiffness is the difference between two such stresses over 0.012. So C₁₁ = (0.227 − (−0.226))/0.012 = 37.7 GPa. Making the matrix symmetric and giving it the relaxed structure's symmetry changes no entry by more than 0.1 GPa.

| C (GPa) | xx | yy | zz | yz | xz | xy |
| --- | --- | --- | --- | --- | --- | --- |
| xx | 37.7 | 24.6 | 21.1 | 0.0 | 0.0 | 0.0 |
| yy | 24.6 | 35.3 | 18.5 | 0.0 | 0.0 | 0.0 |
| zz | 21.1 | 18.5 | 39.1 | 0.0 | 0.0 | 0.0 |
| yz | 0.0 | 0.0 | 0.0 | 1.0 | 0.0 | 0.0 |
| xz | 0.0 | 0.0 | 0.0 | 0.0 | 10.0 | 0.0 |
| xy | 0.0 | 0.0 | 0.0 | 0.0 | 0.0 | 12.5 |

Its least eigenvalue is 1.0 GPa, so it resists every strain. Its inverse is the compliance S, and one over the sum of S's upper left nine entries is the static bulk modulus under even pressure, 26.6 GPa.

#### Grüneisen parameters

The force constants were calculated again in each of the twelve strained cells. A mode with eigenvector e and angular frequency ω then has γᵢ = −⟨e|∂D/∂εᵢ|e⟩/(2ω²) = −∂ln ω/∂εᵢ, where D is the dynamical matrix, and its volume parameter is the mean of γ along x, y and z. The optical modes at Γ are these. Each tensor is given the relaxed structure's symmetry, since a supercell can have less. Modes within 0.005 THz share their mean. No separate long-range electric term is added to the phonons, so the splitting of longitudinal from transverse optical modes is missing at Γ and rough near it.

| Mode | THz | Mostly | γ xx | γ yy | γ zz | γ volume |
| --- | --- | --- | --- | --- | --- | --- |
| 4 | 0.51 | Br 80% | −9.34 | −7.57 | −1.62 | −6.18 |
| 5 | 0.71 | Br 68% | −0.42 | −1.69 | −0.64 | −0.92 |
| 6 | 0.80 | Br 99% | −3.03 | −4.82 | −1.92 | −3.26 |
| 7 | 1.09 | Eu 44% | 0.51 | −0.52 | 0.80 | 0.26 |
| 8 | 1.12 | Br 74% | −1.00 | −2.45 | 0.65 | −0.93 |
| 9 | 1.23 | Br 67% | −0.44 | −0.04 | 1.19 | 0.24 |
| 10 | 1.30 | Br 49% | 0.37 | 0.02 | 1.55 | 0.65 |
| 11 | 1.34 | Br 88% | 1.33 | 1.94 | 1.55 | 1.61 |
| 12 | 1.41 | Ba 40% | 0.65 | 0.75 | 0.53 | 0.64 |
| 13 | 1.41 | Br 71% | 0.65 | 0.75 | 0.53 | 0.64 |
| 14 | 1.56 | Br 57% | 2.18 | 0.21 | 0.22 | 0.87 |
| 15 | 1.78 | Br 94% | −0.37 | 1.43 | −0.06 | 0.34 |
| 16 | 1.79 | Br 93% | 0.88 | 0.74 | −0.18 | 0.48 |
| 17 | 1.83 | Br 55% | 1.14 | 0.41 | 0.66 | 0.74 |
| 18 | 1.84 | Br 74% | 2.12 | 0.53 | 3.19 | 1.95 |
| 19 | 1.94 | Br 87% | 1.32 | 0.85 | 1.01 | 1.06 |
| 20 | 1.98 | Br 61% | 0.84 | 2.30 | 0.77 | 1.31 |
| 21 | 2.04 | Br 74% | 2.20 | 0.47 | 1.40 | 1.36 |
| 22 | 2.07 | Br 47% | 1.32 | 1.10 | 1.13 | 1.18 |
| 23 | 2.14 | Br 67% | 0.27 | 0.29 | 2.06 | 0.87 |
| 24 | 2.45 | Br 49% | 0.77 | 0.18 | 1.25 | 0.73 |
| 25 | 2.53 | Br 73% | 2.40 | 1.27 | 2.19 | 1.95 |
| 26 | 2.64 | Br 46% | 0.71 | 0.64 | 0.98 | 0.78 |
| 27 | 2.66 | Br 66% | 1.69 | 0.60 | 1.87 | 1.39 |
| 28 | 2.72 | Br 53% | 1.69 | 0.93 | 1.88 | 1.50 |
| 29 | 2.82 | Br 89% | 1.69 | 1.80 | 1.25 | 1.58 |
| 30 | 2.83 | Br 70% | 2.71 | 2.86 | 1.30 | 2.29 |
| 31 | 2.99 | Br 98% | 1.35 | 1.36 | 1.24 | 1.32 |
| 32 | 3.00 | Br 74% | 1.81 | 2.03 | 0.99 | 1.61 |
| 33 | 3.04 | Br 39% | 1.62 | 1.94 | 2.09 | 1.88 |
| 34 | 3.18 | Br 63% | 2.35 | 2.62 | 3.25 | 2.74 |
| 35 | 3.33 | Br 70% | 1.77 | 1.05 | 2.04 | 1.62 |
| 36 | 3.37 | Br 73% | 2.00 | 1.94 | 2.37 | 2.10 |
| 37 | 3.43 | Br 93% | 1.42 | 1.63 | 2.27 | 1.77 |
| 38 | 3.83 | Br 69% | 1.45 | 2.22 | 2.38 | 2.02 |
| 39 | 3.83 | Br 57% | 1.45 | 2.22 | 2.38 | 2.02 |
| 40 | 3.89 | Br 53% | 1.65 | 1.70 | 2.31 | 1.89 |
| 41 | 4.08 | Br 86% | 1.48 | 1.78 | 1.93 | 1.73 |
| 42 | 4.09 | Br 71% | 1.48 | 2.14 | 1.99 | 1.87 |
| 43 | 4.27 | Br 78% | 2.00 | 2.05 | 2.21 | 2.09 |
| 44 | 4.33 | Br 72% | 1.52 | 2.35 | 1.97 | 1.95 |
| 45 | 4.35 | Br 75% | 1.60 | 1.55 | 1.45 | 1.54 |
| 46 | 4.36 | Br 70% | 1.81 | 2.07 | 2.00 | 1.96 |
| 47 | 5.33 | Br 99% | 0.93 | 0.68 | 0.36 | 0.66 |
| 48 | 5.41 | Br 99% | 1.04 | 0.79 | 0.49 | 0.78 |
| 49 | 6.24 | Zn 54% | 1.22 | 0.89 | 0.11 | 0.74 |
| 50 | 6.26 | Zn 55% | 0.71 | 0.41 | 0.20 | 0.44 |
| 51 | 6.31 | Zn 56% | 0.83 | 0.12 | 0.19 | 0.38 |
| 52 | 6.58 | Zn 58% | 1.11 | 0.84 | 0.09 | 0.68 |
| 53 | 6.61 | Zn 58% | 1.13 | 0.91 | 0.88 | 0.97 |
| 54 | 6.61 | Zn 58% | 1.13 | 0.91 | 0.88 | 0.97 |

Over the whole mesh, with the branches numbered by frequency at each wave vector:

| Branch | Range (THz) | Mean γ | Its standard deviation | Heat capacity at 300 K (k) | Mostly |
| --- | --- | --- | --- | --- | --- |
| 1 | 0.09 to 0.76 | −2.90 | 2.76 | 0.990 | Br 69% |
| 2 | 0.16 to 0.81 | −1.59 | 2.08 | 0.999 | Br 66% |
| 3 | 0.31 to 0.91 | −0.49 | 1.32 | 0.999 | Br 66% |
| 4 | 0.50 to 0.95 | 0.00 | 0.73 | 0.999 | Br 69% |
| 5 | 0.69 to 1.07 | −0.04 | 0.56 | 0.998 | Br 73% |
| 6 | 0.80 to 1.13 | 0.11 | 0.69 | 0.998 | Br 71% |
| 7 | 0.91 to 1.25 | 0.41 | 0.36 | 0.997 | Br 68% |
| 8 | 1.06 to 1.27 | 0.44 | 0.28 | 0.997 | Br 66% |
| 9 | 1.21 to 1.37 | 0.59 | 0.23 | 0.997 | Br 65% |
| 10 | 1.26 to 1.40 | 0.58 | 0.27 | 0.996 | Br 63% |
| 11 | 1.29 to 1.44 | 0.73 | 0.22 | 0.996 | Br 66% |
| 12 | 1.31 to 1.51 | 0.78 | 0.18 | 0.996 | Br 62% |
| 13 | 1.42 to 1.61 | 0.71 | 0.28 | 0.995 | Br 62% |
| 14 | 1.43 to 1.64 | 0.79 | 0.22 | 0.995 | Br 66% |
| 15 | 1.58 to 1.78 | 0.80 | 0.22 | 0.994 | Br 68% |
| 16 | 1.63 to 1.80 | 0.77 | 0.21 | 0.994 | Br 69% |
| 17 | 1.67 to 1.89 | 0.90 | 0.19 | 0.993 | Br 67% |
| 18 | 1.68 to 1.90 | 1.09 | 0.21 | 0.993 | Br 71% |
| 19 | 1.85 to 2.00 | 1.18 | 0.20 | 0.992 | Br 71% |
| 20 | 1.91 to 2.03 | 1.25 | 0.17 | 0.992 | Br 71% |
| 21 | 1.98 to 2.18 | 1.45 | 0.22 | 0.991 | Br 73% |
| 22 | 2.01 to 2.23 | 1.40 | 0.22 | 0.990 | Br 67% |
| 23 | 2.15 to 2.48 | 1.38 | 0.27 | 0.989 | Br 70% |
| 24 | 2.23 to 2.49 | 1.46 | 0.24 | 0.988 | Br 69% |
| 25 | 2.36 to 2.61 | 1.38 | 0.22 | 0.987 | Br 66% |
| 26 | 2.45 to 2.64 | 1.38 | 0.25 | 0.986 | Br 65% |
| 27 | 2.54 to 2.83 | 1.43 | 0.29 | 0.985 | Br 60% |
| 28 | 2.60 to 2.87 | 1.61 | 0.33 | 0.984 | Br 62% |
| 29 | 2.74 to 3.02 | 1.70 | 0.34 | 0.983 | Br 60% |
| 30 | 2.84 to 3.03 | 1.55 | 0.17 | 0.982 | Br 71% |
| 31 | 2.94 to 3.13 | 1.57 | 0.15 | 0.981 | Br 76% |
| 32 | 2.98 to 3.17 | 1.58 | 0.17 | 0.980 | Br 71% |
| 33 | 3.03 to 3.27 | 1.38 | 0.25 | 0.979 | Br 70% |
| 34 | 3.20 to 3.32 | 1.56 | 0.33 | 0.978 | Br 64% |
| 35 | 3.27 to 3.44 | 1.80 | 0.24 | 0.976 | Br 67% |
| 36 | 3.35 to 3.47 | 1.88 | 0.20 | 0.975 | Br 69% |
| 37 | 3.45 to 3.65 | 1.82 | 0.13 | 0.974 | Br 78% |
| 38 | 3.54 to 3.82 | 2.03 | 0.12 | 0.972 | Br 76% |
| 39 | 3.66 to 3.85 | 2.11 | 0.12 | 0.970 | Br 68% |
| 40 | 3.68 to 3.94 | 2.03 | 0.15 | 0.969 | Br 68% |
| 41 | 3.86 to 4.08 | 1.98 | 0.13 | 0.967 | Br 67% |
| 42 | 3.90 to 4.17 | 1.78 | 0.10 | 0.966 | Br 67% |
| 43 | 4.23 to 4.30 | 1.94 | 0.07 | 0.962 | Br 76% |
| 44 | 4.26 to 4.35 | 1.88 | 0.08 | 0.961 | Br 74% |
| 45 | 4.33 to 4.57 | 1.76 | 0.11 | 0.960 | Br 73% |
| 46 | 4.34 to 4.60 | 1.71 | 0.10 | 0.958 | Br 70% |
| 47 | 5.32 to 5.40 | 0.72 | 0.02 | 0.941 | Br 98% |
| 48 | 5.39 to 5.44 | 0.77 | 0.02 | 0.940 | Br 98% |
| 49 | 6.21 to 6.30 | 0.66 | 0.04 | 0.921 | Zn 54% |
| 50 | 6.23 to 6.32 | 0.56 | 0.08 | 0.920 | Zn 55% |
| 51 | 6.31 to 6.45 | 0.56 | 0.06 | 0.918 | Zn 56% |
| 52 | 6.36 to 6.57 | 0.57 | 0.05 | 0.915 | Zn 56% |
| 53 | 6.60 to 6.86 | 0.90 | 0.05 | 0.909 | Zn 57% |
| 54 | 6.62 to 6.87 | 0.89 | 0.04 | 0.908 | Zn 57% |

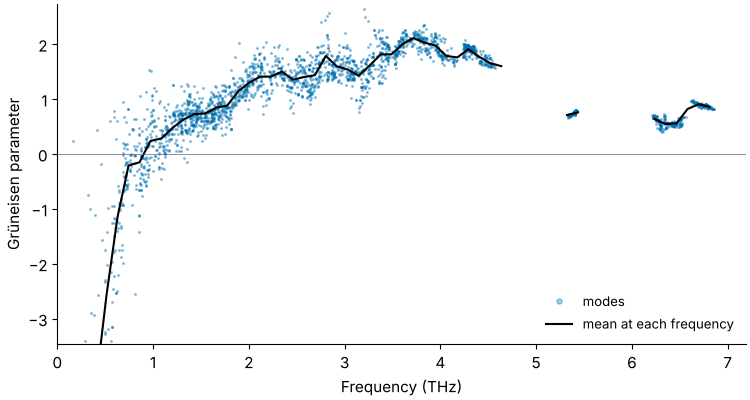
The volume Grüneisen parameters of 2,500 modes of S299 picked at random from the mesh, of which 18 lie outside the plot. A positive one softens as the crystal swells. Modes with a negative one hold 7.5% of the heat capacity at 300 K.

#### Expansion to first order

Warming at a fixed cell builds up a thermal pressure, positive in compression, whose slope with temperature is Σ c·γᵢ/V over the modes, where c is a mode's heat capacity. Letting the cell yield turns that into α = S·Σ c·γ/V. At 300 K, Cv = 2.9265 k per atom and V = 33.490 Å³ per atom, so Cv/V = 1.2065 MPa/K.

| Direction | γ, weighted by heat capacity | Thermal pressure's slope (MPa/K) | α (10⁻⁶/K) |
| --- | --- | --- | --- |
| xx | 0.966 | 1.165 | 9.37 |
| yy | 0.884 | 1.066 | 8.94 |
| zz | 1.210 | 1.460 | 28.08 |
| yz | 0.000 | 0.000 | 0.00 |
| xz | 0.000 | 0.000 | 0.00 |
| xy | 0.000 | 0.000 | 0.00 |

The first three add up to a volume coefficient of 46.4×10⁻⁶/K, and the shears are engineering strains. The tensor's principal values are 8.9, 9.4, 28.1×10⁻⁶/K. Zero-point motion alone swells the static cell by 0.40% in volume. The heat capacity at constant pressure adds T·V·α·C·α, which is 0.0447 k per atom at 300 K.

| T (K) | γ = αBV/Cv | α along a (10⁻⁶/K) | along b | along c | α volume | Volume over the static one (%) | Cp (J/(K mol of atoms)) |
| --- | --- | --- | --- | --- | --- | --- | --- |
| 30 | 0.506 | −1.52 | −2.29 | 11.95 | 8.14 | 0.405 | 8.630 |
| 40 | 0.709 | 0.42 | −0.62 | 15.65 | 15.45 | 0.417 | 11.695 |
| 50 | 0.822 | 1.98 | 1.12 | 18.60 | 21.70 | 0.435 | 14.165 |
| 75 | 0.943 | 4.71 | 4.34 | 23.08 | 32.13 | 0.504 | 18.311 |
| 100 | 0.984 | 6.37 | 6.14 | 25.20 | 37.71 | 0.592 | 20.639 |
| 125 | 1.001 | 7.39 | 7.16 | 26.31 | 40.86 | 0.691 | 22.014 |
| 150 | 1.009 | 8.05 | 7.77 | 26.94 | 42.76 | 0.795 | 22.878 |
| 200 | 1.017 | 8.78 | 8.43 | 27.60 | 44.81 | 1.015 | 23.857 |
| 250 | 1.020 | 9.16 | 8.76 | 27.91 | 45.82 | 1.242 | 24.380 |
| 300 | 1.022 | 9.37 | 8.94 | 28.08 | 46.39 | 1.472 | 24.704 |
| 350 | 1.023 | 9.50 | 9.05 | 28.18 | 46.74 | 1.705 | 24.929 |
| 400 | 1.024 | 9.59 | 9.12 | 28.25 | 46.96 | 1.940 | 25.100 |
| 450 | 1.024 | 9.65 | 9.17 | 28.30 | 47.12 | 2.175 | 25.239 |
| 500 | 1.025 | 9.69 | 9.21 | 28.33 | 47.24 | 2.411 | 25.357 |
| 600 | 1.025 | 9.75 | 9.26 | 28.37 | 47.38 | 2.884 | 25.557 |
| 700 | 1.025 | 9.79 | 9.29 | 28.40 | 47.47 | 3.358 | 25.730 |
| 800 | 1.026 | 9.81 | 9.31 | 28.42 | 47.53 | 3.833 | 25.888 |
| 900 | 1.026 | 9.82 | 9.32 | 28.43 | 47.57 | 4.309 | 26.038 |
| 1000 | 1.026 | 9.84 | 9.33 | 28.44 | 47.60 | 4.785 | 26.183 |

Under 30 K the mesh is too coarse for the few modes that count.

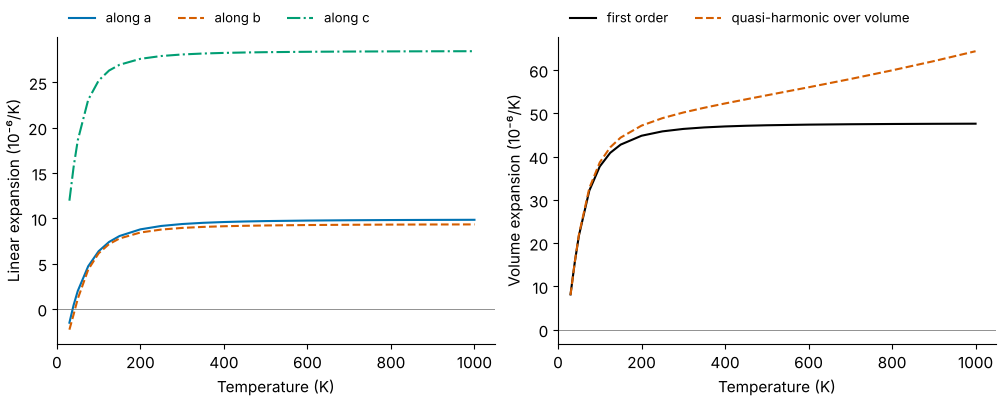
The coefficients of thermal expansion of S299, along the conventional cell's axes to first order (left) and of its volume (right). The quasi-harmonic curve ends where its least free energy leaves the volumes in the fit, or at 1,000 K.

#### The quasi-harmonic approximation over volume

At each of these volumes the cell's shape and the atoms were relaxed in the static potential, and the phonons were calculated again. Energies are in meV per atom, the static one being measured from the static minimum.

| Change (%) | Volume (Å³/atom) | Static energy | Static pressure (GPa) | Lowest mode (THz) | Mean (THz) | Phonons' free energy at 0 K | 300 K | 600 K | 900 K | In the fit |
| --- | --- | --- | --- | --- | --- | --- | --- | --- | --- | --- |
| −3.5 | 32.318 | 3.67 | 1.043 | 0.66i | 3.046 | 18.98 | −64.26 | −234.17 | −443.02 | no |
| −2.0 | 32.820 | 1.16 | 0.567 | 0.08 | 3.045 | 18.89 | −69.59 | −248.20 | −467.05 | yes |
| −1.0 | 33.155 | 0.28 | 0.274 | 0.09 | 3.007 | 18.65 | −70.49 | −249.97 | −469.69 | yes |
| 0.0 | 33.490 | 0.00 | 0.000 | 0.09 | 2.970 | 18.43 | −71.32 | −251.58 | −472.10 | yes |
| 1.0 | 33.825 | 0.27 | −0.258 | 0.10 | 2.935 | 18.21 | −72.11 | −253.13 | −474.41 | yes |
| 2.0 | 34.159 | 1.07 | −0.500 | 0.10 | 2.900 | 17.99 | −72.95 | −254.80 | −476.93 | yes |
| 3.5 | 34.662 | 3.17 | −0.836 | 0.11 | 2.850 | 17.68 | −74.11 | −257.08 | −480.34 | yes |
| 5.0 | 35.164 | 6.28 | −1.143 | 0.11 | 2.802 | 17.38 | −75.29 | −259.40 | −483.80 | yes |
| 7.0 | 35.834 | 11.84 | −1.509 | 0.11 | 2.739 | 16.99 | −76.92 | −262.60 | −488.59 | yes |
| 9.5 | 36.671 | 20.79 | −1.908 | 0.11 | 2.664 | 16.53 | −79.03 | −266.77 | −494.83 | yes |

Modes that are imaginary or under 0.1 THz are left out of the sums, and take their entropy with them. So the fit uses the longest run of volumes round the static one in which a real lowest mode keeps a third of its frequency, the share that is left out changes by under 0.05%, the cell relaxed, and the results lie on smooth curves.

The static energy is fitted by a third-order Birch–Murnaghan curve, which gives the calculated pressures within 0.01 GPa, and the phonons' free energy by a parabola, which misses it at 300 K by at most 0.064 meV per atom. Their sum F is least at the equilibrium volume. There B = V·∂²F/∂V², α = (∂s/∂V)/B with s the entropy, and Cp = Cv + T·V·B·α².

| T (K) | Volume (Å³/atom) | B (GPa) | α volume (10⁻⁶/K) | The same to first order | Cp (J/(K mol of atoms)) |
| --- | --- | --- | --- | --- | --- |
| 0 | 33.6248 | 26.3 | 0.0 | 0.0 | 0.000 |
| 50 | 33.6354 | 26.1 | 21.9 | 21.7 | 14.228 |
| 75 | 33.6585 | 26.0 | 32.7 | 32.1 | 18.367 |
| 100 | 33.6893 | 25.8 | 38.6 | 37.7 | 20.686 |
| 125 | 33.7230 | 25.7 | 42.1 | 40.9 | 22.053 |
| 150 | 33.7596 | 25.5 | 44.4 | 42.8 | 22.911 |
| 200 | 33.8376 | 25.2 | 47.2 | 44.8 | 23.884 |
| 250 | 33.9185 | 24.9 | 48.9 | 45.8 | 24.407 |
| 300 | 34.0032 | 24.5 | 50.2 | 46.4 | 24.734 |
| 350 | 34.0889 | 24.2 | 51.3 | 46.7 | 24.967 |
| 400 | 34.1775 | 23.9 | 52.3 | 47.0 | 25.148 |
| 450 | 34.2680 | 23.5 | 53.2 | 47.1 | 25.300 |
| 500 | 34.3604 | 23.2 | 54.2 | 47.2 | 25.435 |
| 600 | 34.5501 | 22.5 | 56.0 | 47.4 | 25.679 |
| 700 | 34.7475 | 21.8 | 57.9 | 47.5 | 25.909 |
| 800 | 34.9526 | 21.1 | 59.9 | 47.5 | 26.140 |
| 900 | 35.1663 | 20.4 | 62.1 | 47.6 | 26.379 |
| 1000 | 35.3897 | 19.7 | 64.4 | 47.6 | 26.631 |

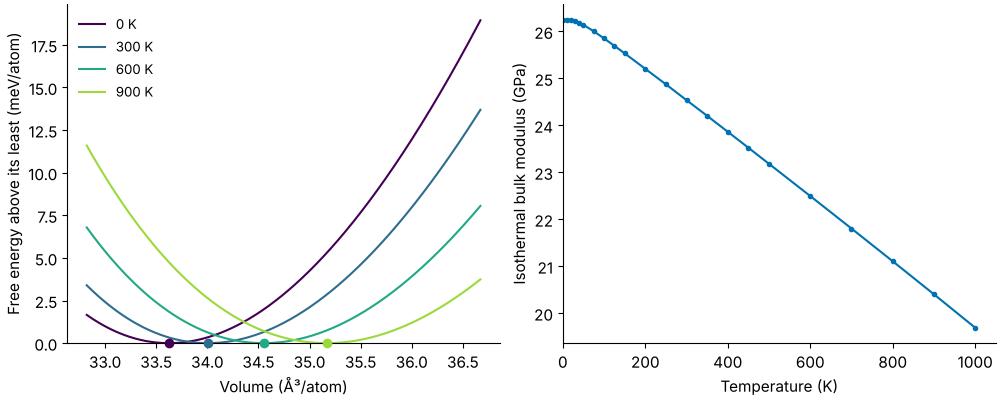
The fitted quasi-harmonic free energy of S299 against volume, each curve measured from its own lowest value, with a dot on each minimum that lies inside the range (left). The bulk modulus is the curvature at the minimum (right).

#### Error bars

The first-order calculation was repeated with a supercell of 72 atoms, a mesh of 8×8×6 and strains of ±1.0%. Its lowest mode is 0.26i THz. At 300 K the two runs give the following.

| Run | α along a (10⁻⁶/K) | along b | along c | α volume | γ = αBV/Cv | Static B (GPa) | Cp (J/(K mol of atoms)) | Entropy (J/(K mol of atoms)) |
| --- | --- | --- | --- | --- | --- | --- | --- | --- |
| Main | 9.37 | 8.94 | 28.08 | 46.39 | 1.02 | 26.59 | 24.70 | 48.50 |
| Repeated | 13.87 | 6.86 | 26.36 | 47.08 | 1.04 | 26.59 | 24.69 | 48.42 |

The fit over volume was repeated without an outer volume.

| Fit | B (GPa) | α volume (10⁻⁶/K) |
| --- | --- | --- |
| All volumes | 24.54 | 50.18 |
| Without the smallest | 24.37 | 49.66 |
| Without the largest | 24.87 | 49.62 |

| Value | Source | Arithmetic | Change |
| --- | --- | --- | --- |
| Volume expansion, first order (10⁻⁶/K) | supercell, mesh and strain | 47.08 − 46.39 | 0.69 |
| Volume expansion, first order (10⁻⁶/K) | the two theories | 50.18 − 46.39 | 3.79 |
| Volume expansion, quasi-harmonic over volume (10⁻⁶/K) | the two theories | 46.39 − 50.18 | −3.79 |
| Volume expansion, quasi-harmonic over volume (10⁻⁶/K) | the fit's range | 49.62 − 50.18 | −0.56 |
| Grüneisen parameter, αBV/Cv | supercell, mesh and strain | 1.04 − 1.02 | 0.02 |
| Grüneisen parameter, αBV/Cv | the two theories | 3.79 × 0.0220, which is BV/Cv in 10⁶ K | 0.08 |
| Cp (J/(K mol of atoms)) | supercell, mesh and strain | 24.69 − 24.70 | −0.01 |
| Cp (J/(K mol of atoms)) | the expansion's bar | 2 × 3.85/46.39 × 0.37, which is Cp − Cv | 0.06 |
| Vibrational entropy (J/(K mol of atoms)) | supercell, mesh and strain | 48.42 − 48.50 | −0.08 |
| Static bulk modulus (GPa) | supercell, mesh and strain | 26.59 − 26.59 | 0.00 |
| Bulk modulus, quasi-harmonic over volume (GPa) | the fit's range | 24.87 − 24.54 | 0.33 |

A value's bar is the root of the sum of the squares of its changes, and at least one in the last place that is printed.

### The polymorph's values

| At 300 K | Value | Error bar | The bar covers |
| --- | --- | --- | --- |
| Volume expansion, first order (10⁻⁶/K) | 46.4 | ±3.9 | supercell, mesh and strain; the two theories |
| Volume expansion, quasi-harmonic over volume (10⁻⁶/K) | 50.2 | ±3.8 | the two theories; the fit's range |
| Grüneisen parameter, αBV/Cv | 1.02 | ±0.08 | supercell, mesh and strain; the two theories |
| Cp (J/(K mol of atoms)) | 24.70 | ±0.06 | supercell, mesh and strain; the expansion's bar |
| Vibrational entropy (J/(K mol of atoms)) | 48.50 | ±0.08 | supercell, mesh and strain |
| Static bulk modulus (GPa) | 26.6 | ±0.1 | supercell, mesh and strain |
| Bulk modulus, quasi-harmonic over volume (GPa) | 24.5 | ±0.3 | the fit's range |
| Cp (J/(g K)) | 0.267 | ±0.001 | supercell, mesh and strain; the expansion's bar |
| Debye temperature of the hot limit, from the mean square frequency (K) | 213 | not calculated | nothing |

The linear expansion of S299 at 300 K, to first order and in 10⁻⁶/K, is:

| Run | Along a | Along b | Along c | Least principal value | Middle | Greatest |
| --- | --- | --- | --- | --- | --- | --- |
| Main | 9.4 | 8.9 | 28.1 | 8.9 | 9.4 | 28.1 |
| Repeated with other settings | 13.9 | 6.9 | 26.4 | 6.9 | 13.9 | 26.4 |

As a test, six supercells were drawn from the harmonic phonons' own distribution of displacements, with zero-point motion. This is the rms force that the harmonic constants miss in them, as a share of the whole, at the first of 100, 300 and 600 K where it passes 40%. A large share need not shift an element's mean frequency much.

| T (K) | All atoms of S299 | Zn | Br | Ba | Eu |
| --- | --- | --- | --- | --- | --- |
| 600 | 44% | 44% | 44% | 47% | 42% |

No bar covers anharmonicity beyond the quasi-harmonic level or the functional's error. With the force constants interpolated between the supercell's own wave vectors, S299 has imaginary modes down to 0.14i THz, which are left out of any sum that meets them. At q = (0, 1/8, 0) in the conventional cell's reciprocal axes, interpolation gives 0.14i THz, and a supercell that holds that wave vector gives 0.12 THz. So that mode is an artefact of the interpolation. The potential has no spins, so magnetic order, its heat capacity and its coupling to the lattice are left out. In S299 44% of the rms force at 600 K isn't harmonic, so its values at that temperature and above are rough. No separate long-range electric term is added to the phonons, so the splitting of longitudinal from transverse optical modes is missing at Γ and rough near it. Values above room temperature assume that the phase survives.

## Thermal conductivity of the lattice of polymorph S299

The phonons here are calculated in the learned interatomic potential that was used for the structure search.

Phonons carry heat in two ways. Each mode travels as a particle until it is scattered, which gives κ = Σ c·v·v·τ/V from its heat capacity c, group velocity v and lifetime τ. Where branches lie closer together than their widths, heat also passes between them like a wave. That second part, the coherence, comes from the terms of the Green–Kubo formula that join two different branches at one wave vector, each weighted by a Lorentzian of their difference in frequency with the sum of their widths. It is negligible in simple crystals, but its share grows with temperature, and it can dominate in large or soft cells. Both need the modes' widths, and so the cubic part of the energy.

### Polymorph S299

The structure (18 atoms in the primitive cell) is at rest in the potential, and its harmonic constants come from a supercell of 144 atoms.

#### How anharmonic it is

Six supercells were drawn at each temperature from the harmonic phonons' own distribution of displacements, with zero-point motion and without modes under 0.3 THz. The measure is the rms of the force that the harmonic constants miss, over the rms of the whole force. Perturbation theory is taken here to be rough where that passes 0.4.

| T (K) | All atoms | Zn | Br | Ba | Eu |
| --- | --- | --- | --- | --- | --- |
| 100 | 0.206 | 0.233 | 0.190 | 0.195 | 0.235 |
| 300 | 0.334 | 0.322 | 0.336 | 0.354 | 0.331 |
| 600 | 0.444 | 0.443 | 0.443 | 0.471 | 0.422 |

#### Third-order force constants

Each atom of the primitive cell was moved by ±0.03 Å along each axis, together with each atom within 7.04 Å of it, in a supercell of 108 atoms. That took 29,160 supercells. From the force F on a third atom, Φ = −[F(+,+) − F(+,−) − F(−,+) + F(−,−)]/(4h²), where h is the step. The constants were kept for the 19,302 ordered sets of three atoms, the first in the primitive cell, that all lie within that range of one another. They should not depend on the order of the three, and averaging over the orders changed them by 0.76%. They should also sum to zero over any one atom, since moving the whole crystal costs nothing. The cut-off breaks that rule slightly, and restoring it changed them by 0.68%.

#### Widths

A mode decays into two others, or merges with one, at a rate given by the golden rule, and its width is that rate over 2π. The sum runs over a mesh of 405 wave vectors, of which 75 are distinct, with tetrahedra for the conservation of energy. Natural isotopes add a width that doesn't depend on temperature. Widths here are full widths in THz, and a lifetime is τ = 1/(2π × width). These are the optical modes at Γ. The rule fails for a mode that is wider than its frequency, and overstates the isotopes' width in a flat branch. No separate long-range electric term is added to the phonons, so the splitting of longitudinal from transverse optical modes is missing at Γ and rough near it.

| Mode | THz | Width at 100 K | 300 K | 600 K | From isotopes | Lifetime at 300 K (ps) |
| --- | --- | --- | --- | --- | --- | --- |
| 4 | 0.51 | 0.0230 | 0.0726 | 0.1460 | 0.0000 | 2.19 |
| 5 | 0.71 | 0.0258 | 0.0806 | 0.1619 | 0.0000 | 1.97 |
| 6 | 0.80 | 0.0343 | 0.1066 | 0.2140 | 0.0001 | 1.49 |
| 7 | 1.09 | 0.0202 | 0.0635 | 0.1276 | 0.0001 | 2.50 |
| 8 | 1.12 | 0.0170 | 0.0534 | 0.1073 | 0.0001 | 2.98 |
| 9 | 1.23 | 0.0181 | 0.0572 | 0.1149 | 0.0001 | 2.78 |
| 10 | 1.30 | 0.0210 | 0.0685 | 0.1382 | 0.0001 | 2.32 |
| 11 | 1.34 | 0.0574 | 0.1769 | 0.3548 | 0.0002 | 0.899 |
| 12 | 1.41 | 0.0241 | 0.0764 | 0.1537 | 0.0001 | 2.08 |
| 13 | 1.41 | 0.0298 | 0.0939 | 0.1887 | 0.0002 | 1.69 |
| 14 | 1.56 | 0.0375 | 0.1162 | 0.2331 | 0.0001 | 1.37 |
| 15 | 1.78 | 0.0323 | 0.0994 | 0.1993 | 0.0006 | 1.59 |
| 16 | 1.79 | 0.0302 | 0.0933 | 0.1872 | 0.0007 | 1.69 |
| 17 | 1.83 | 0.0476 | 0.1456 | 0.2917 | 0.0002 | 1.09 |
| 18 | 1.84 | 0.0645 | 0.1966 | 0.3939 | 0.0003 | 0.808 |
| 19 | 1.94 | 0.0360 | 0.1087 | 0.2176 | 0.0006 | 1.46 |
| 20 | 1.98 | 0.0448 | 0.1370 | 0.2745 | 0.0009 | 1.15 |
| 21 | 2.04 | 0.0566 | 0.1722 | 0.3450 | 0.0008 | 0.920 |
| 22 | 2.07 | 0.0395 | 0.1216 | 0.2439 | 0.0002 | 1.31 |
| 23 | 2.14 | 0.0531 | 0.1600 | 0.3203 | 0.0005 | 0.991 |
| 24 | 2.45 | 0.0420 | 0.1300 | 0.2608 | 0.0005 | 1.22 |
| 25 | 2.53 | 0.0546 | 0.1679 | 0.3366 | 0.0004 | 0.946 |
| 26 | 2.64 | 0.0426 | 0.1299 | 0.2602 | 0.0008 | 1.22 |
| 27 | 2.66 | 0.0550 | 0.1695 | 0.3401 | 0.0005 | 0.936 |
| 28 | 2.72 | 0.0500 | 0.1517 | 0.3037 | 0.0005 | 1.05 |
| 29 | 2.82 | 0.0634 | 0.1951 | 0.3912 | 0.0010 | 0.812 |
| 30 | 2.83 | 0.0691 | 0.2142 | 0.4301 | 0.0007 | 0.740 |
| 31 | 2.99 | 0.0583 | 0.1762 | 0.3529 | 0.0014 | 0.896 |
| 32 | 3.00 | 0.0699 | 0.2094 | 0.4189 | 0.0008 | 0.757 |
| 33 | 3.04 | 0.0500 | 0.1508 | 0.3018 | 0.0003 | 1.05 |
| 34 | 3.18 | 0.0680 | 0.2051 | 0.4106 | 0.0007 | 0.773 |
| 35 | 3.33 | 0.0653 | 0.1943 | 0.3884 | 0.0004 | 0.817 |
| 36 | 3.37 | 0.0748 | 0.2272 | 0.4552 | 0.0023 | 0.693 |
| 37 | 3.43 | 0.0491 | 0.1460 | 0.2918 | 0.0023 | 1.07 |
| 38 | 3.83 | 0.0660 | 0.1935 | 0.3861 | 0.0021 | 0.814 |
| 39 | 3.83 | 0.0702 | 0.2095 | 0.4189 | 0.0019 | 0.753 |
| 40 | 3.89 | 0.0621 | 0.1835 | 0.3666 | 0.0010 | 0.862 |
| 41 | 4.08 | 0.0611 | 0.1761 | 0.3510 | 0.0004 | 0.902 |
| 42 | 4.09 | 0.0640 | 0.1862 | 0.3714 | 0.0007 | 0.852 |
| 43 | 4.27 | 0.0425 | 0.1226 | 0.2442 | 0.0061 | 1.24 |
| 44 | 4.33 | 0.0411 | 0.1180 | 0.2351 | 0.0124 | 1.22 |
| 45 | 4.35 | 0.0673 | 0.1933 | 0.3850 | 0.0024 | 0.813 |
| 46 | 4.36 | 0.0439 | 0.1258 | 0.2506 | 0.0123 | 1.15 |
| 47 | 5.33 | 0.0575 | 0.1684 | 0.3363 | 0.0076 | 0.904 |
| 48 | 5.41 | 0.0591 | 0.1765 | 0.3530 | 0.0351 | 0.752 |
| 49 | 6.24 | 0.0423 | 0.1235 | 0.2465 | 0.1362 | 0.613 |
| 50 | 6.26 | 0.0389 | 0.1104 | 0.2195 | 0.0283 | 1.15 |
| 51 | 6.31 | 0.0257 | 0.0714 | 0.1416 | 0.0147 | 1.85 |
| 52 | 6.58 | 0.0219 | 0.0591 | 0.1170 | 0.0000 | 2.69 |
| 53 | 6.61 | 0.0553 | 0.1465 | 0.2892 | 0.0180 | 0.968 |
| 54 | 6.61 | 0.0449 | 0.1195 | 0.2360 | 0.0341 | 1.04 |

Over the whole mesh at 300 K, with the branches numbered by frequency and the means weighted by heat capacity:

| Branch | Mean THz | Heat capacity (kJ/(m³ K)) | Mean speed (km/s) | Mean width (THz) | Particle conductivity (mW/(m K)) |
| --- | --- | --- | --- | --- | --- |
| 1 | 0.52 | 22.6 | 0.808 | 0.0639 | 24.3 |
| 2 | 0.62 | 22.8 | 0.669 | 0.0577 | 31.9 |
| 3 | 0.74 | 22.8 | 0.706 | 0.0503 | 22.3 |
| 4 | 0.83 | 22.9 | 0.558 | 0.0596 | 17.7 |
| 5 | 0.92 | 22.9 | 0.417 | 0.0626 | 4.5 |
| 6 | 1.00 | 22.9 | 0.496 | 0.0663 | 6.8 |
| 7 | 1.11 | 22.8 | 0.504 | 0.0692 | 6.5 |
| 8 | 1.19 | 22.8 | 0.432 | 0.0756 | 4.1 |
| 9 | 1.28 | 22.8 | 0.348 | 0.0796 | 2.4 |
| 10 | 1.33 | 22.8 | 0.344 | 0.0792 | 2.2 |
| 11 | 1.38 | 22.8 | 0.356 | 0.0885 | 2.1 |
| 12 | 1.44 | 22.8 | 0.427 | 0.0838 | 3.2 |
| 13 | 1.50 | 22.8 | 0.401 | 0.0866 | 2.9 |
| 14 | 1.57 | 22.8 | 0.358 | 0.0913 | 2.6 |
| 15 | 1.65 | 22.8 | 0.324 | 0.0947 | 1.6 |
| 16 | 1.70 | 22.8 | 0.325 | 0.0996 | 1.5 |
| 17 | 1.77 | 22.8 | 0.385 | 0.1065 | 2.0 |
| 18 | 1.83 | 22.7 | 0.400 | 0.1184 | 2.0 |
| 19 | 1.92 | 22.7 | 0.326 | 0.1248 | 1.2 |
| 20 | 1.98 | 22.7 | 0.277 | 0.1370 | 0.9 |
| 21 | 2.06 | 22.7 | 0.327 | 0.1470 | 1.0 |
| 22 | 2.12 | 22.7 | 0.341 | 0.1463 | 1.2 |
| 23 | 2.27 | 22.7 | 0.416 | 0.1642 | 1.6 |
| 24 | 2.35 | 22.6 | 0.521 | 0.1719 | 2.3 |
| 25 | 2.47 | 22.6 | 0.490 | 0.1752 | 2.0 |
| 26 | 2.56 | 22.6 | 0.422 | 0.1743 | 1.6 |
| 27 | 2.67 | 22.6 | 0.424 | 0.1838 | 1.4 |
| 28 | 2.73 | 22.5 | 0.434 | 0.1864 | 1.5 |
| 29 | 2.84 | 22.5 | 0.434 | 0.1853 | 1.6 |
| 30 | 2.91 | 22.5 | 0.355 | 0.1831 | 1.0 |
| 31 | 3.00 | 22.5 | 0.330 | 0.1827 | 0.9 |
| 32 | 3.08 | 22.4 | 0.367 | 0.1835 | 1.2 |
| 33 | 3.17 | 22.4 | 0.377 | 0.1737 | 1.4 |
| 34 | 3.25 | 22.4 | 0.272 | 0.1782 | 0.7 |
| 35 | 3.36 | 22.4 | 0.335 | 0.1857 | 0.8 |
| 36 | 3.43 | 22.3 | 0.231 | 0.1947 | 0.4 |
| 37 | 3.54 | 22.3 | 0.302 | 0.1815 | 0.8 |
| 38 | 3.64 | 22.3 | 0.365 | 0.1919 | 1.0 |
| 39 | 3.77 | 22.2 | 0.261 | 0.1879 | 0.5 |
| 40 | 3.84 | 22.2 | 0.384 | 0.1866 | 1.1 |
| 41 | 3.96 | 22.2 | 0.361 | 0.1865 | 1.0 |
| 42 | 4.06 | 22.1 | 0.414 | 0.1957 | 1.2 |
| 43 | 4.26 | 22.0 | 0.146 | 0.1373 | 0.3 |
| 44 | 4.31 | 22.0 | 0.176 | 0.1314 | 0.4 |
| 45 | 4.40 | 22.0 | 0.334 | 0.1359 | 1.3 |
| 46 | 4.48 | 21.9 | 0.387 | 0.1414 | 1.5 |
| 47 | 5.37 | 21.5 | 0.131 | 0.2407 | 0.1 |
| 48 | 5.41 | 21.5 | 0.105 | 0.2166 | 0.1 |
| 49 | 6.24 | 21.1 | 0.133 | 0.1860 | 0.1 |
| 50 | 6.29 | 21.1 | 0.184 | 0.1844 | 0.3 |
| 51 | 6.37 | 21.0 | 0.258 | 0.1239 | 0.7 |
| 52 | 6.48 | 21.0 | 0.308 | 0.1034 | 1.2 |
| 53 | 6.70 | 20.8 | 0.360 | 0.1990 | 0.8 |
| 54 | 6.76 | 20.8 | 0.303 | 0.2144 | 0.6 |

The heat capacity comes to 1.21 MJ/(m³ K), and the last column to 0.176 W/(m K). The mean mode moves at 0.37 km/s and has a width of 0.14 THz, against a mean spacing between branches of 6.87/54 = 0.13 THz. Weighted by the particle conductivity, the median speed is 0.87 km/s, the median lifetime 2.9 ps and the median mean free path 2.3 nm.

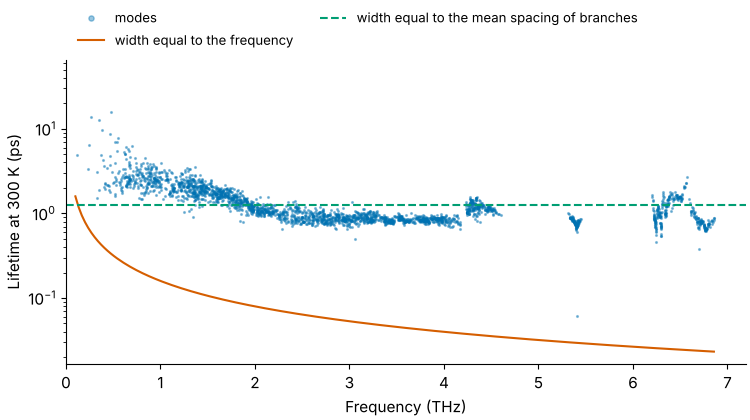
The lifetimes at 300 K of 2,500 modes of S299, picked at random from the mesh's distinct wave vectors. Modes below the dashed line overlap their neighbours, as do some above it where branches crowd. Below the solid line a mode would hardly oscillate, and none of those drawn lies there.

#### The conductivity

Conductivities are in W/(m K). x, y and z are the Cartesian axes in which the conventional cell's unit vectors are a = (1.000, 0.000, 0.000), b = (0.000, 1.000, 0.000), c = (0.000, 0.000, 1.000).

| T (K) | xx | yy | zz | yz | xz | xy | Mean as particles | Mean between branches | Mean in total | Width ÷ frequency, capped at 100%, mean by heat capacity |
| --- | --- | --- | --- | --- | --- | --- | --- | --- | --- | --- |
| 50 | 1.450 | 1.006 | 0.869 | 0.000 | 0.000 | 0.000 | 1.053 | 0.055 | 1.108 | 1.0% |
| 100 | 0.787 | 0.573 | 0.516 | 0.000 | 0.000 | 0.000 | 0.520 | 0.105 | 0.625 | 1.9% |
| 150 | 0.588 | 0.441 | 0.412 | 0.000 | 0.000 | 0.000 | 0.349 | 0.132 | 0.480 | 2.8% |
| 200 | 0.491 | 0.377 | 0.363 | 0.000 | 0.000 | 0.000 | 0.263 | 0.148 | 0.411 | 3.7% |
| 300 | 0.397 | 0.315 | 0.317 | 0.000 | 0.000 | 0.000 | 0.176 | 0.167 | 0.343 | 5.5% |
| 400 | 0.351 | 0.285 | 0.294 | 0.000 | 0.000 | 0.000 | 0.133 | 0.178 | 0.310 | 7.4% |
| 500 | 0.323 | 0.268 | 0.281 | 0.000 | 0.000 | 0.000 | 0.106 | 0.184 | 0.291 | 9.2% |
| 600 | 0.305 | 0.257 | 0.272 | 0.000 | 0.000 | 0.000 | 0.089 | 0.189 | 0.278 | 11.0% |
| 750 | 0.286 | 0.246 | 0.262 | 0.000 | 0.000 | 0.000 | 0.071 | 0.193 | 0.264 | 13.8% |
| 900 | 0.273 | 0.239 | 0.254 | 0.000 | 0.000 | 0.000 | 0.059 | 0.196 | 0.255 | 16.5% |

At 300 K the principal values are 0.315, 0.317 and 0.397, and the terms between branches give 49% of the mean. From 300 to 600 K the mean goes as T to the power −0.30, where particles with a classical heat capacity would give −1. The value at 50 K hangs on few modes, and is the least sure.

With the heat capacity C, the mean conductivity gives the diffusivity κ/C, which sets how fast a change of temperature spreads, and the effusivity √(κC), which sets how much heat a surface takes up.

| T (K) | κ (W/(m K)) | C (MJ/(m³ K)) | Diffusivity (mm²/s) | Effusivity (W √s/(m² K)) |
| --- | --- | --- | --- | --- |
| 100 | 0.625 | 1.02 | 0.614 | 800 |
| 300 | 0.343 | 1.21 | 0.284 | 640 |
| 600 | 0.278 | 1.23 | 0.226 | 580 |

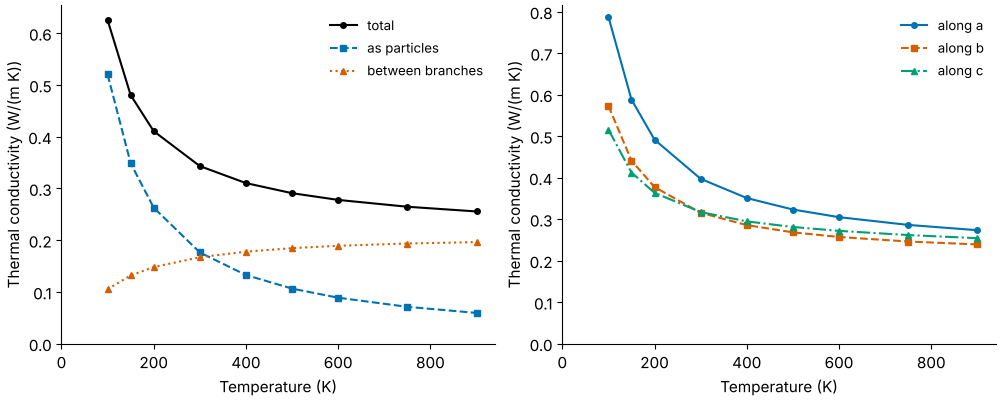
The lattice's thermal conductivity of S299, from the first run (on a mesh, with Lorentzian lines), as the mean over directions with its two parts (left), and in total along the conventional cell's axes (right).

#### Which phonons carry it

| Frequency (THz) | Particle conductivity at 300 K (mW/(m K)) |
| --- | --- |
| 0.00 to 0.34 | 21.5 |
| 0.34 to 0.69 | 56.1 |
| 0.69 to 1.03 | 30.3 |
| 1.03 to 1.37 | 16.0 |
| 1.37 to 1.72 | 12.4 |
| 1.72 to 2.06 | 6.9 |
| 2.06 to 2.40 | 4.9 |
| 2.40 to 2.75 | 6.6 |
| 2.75 to 3.09 | 4.7 |
| 3.09 to 3.43 | 3.6 |
| 3.43 to 3.78 | 2.3 |
| 3.78 to 4.12 | 3.3 |
| 4.12 to 4.46 | 2.5 |
| 4.46 to 4.81 | 1.0 |
| 4.81 to 5.15 | 0.0 |
| 5.15 to 5.49 | 0.2 |
| 5.49 to 5.84 | 0.0 |
| 5.84 to 6.18 | 0.0 |
| 6.18 to 6.52 | 2.2 |
| 6.52 to 6.87 | 1.5 |

| Mean free path up to (nm) | Share of the particle conductivity |
| --- | --- |
| 0.24 | 1.6% |
| 0.48 | 11.1% |
| 0.96 | 29.2% |
| 1.9 | 45.1% |
| 3.9 | 60.2% |
| 7.7 | 70.3% |
| 15 | 79.6% |
| 31 | 90.3% |

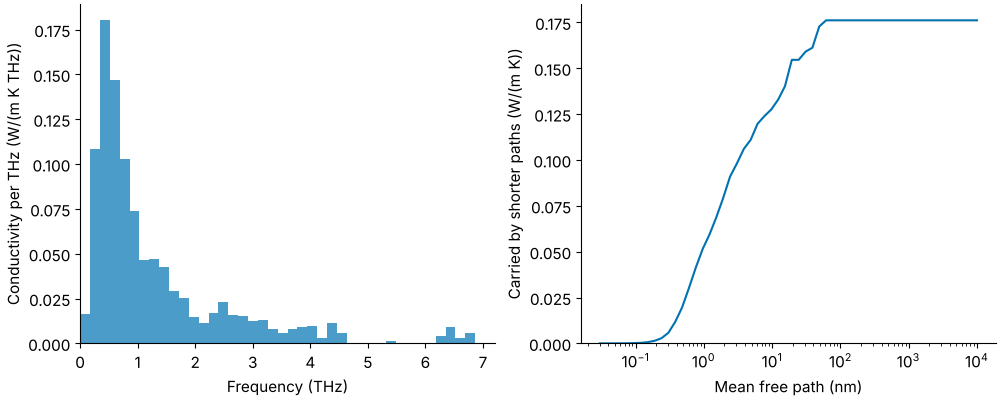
Which phonons of S299 carry the particle part of the conductivity at 300 K, by frequency (left) and accumulated over mean free path (right). Half of it comes from under 0.8 THz, and half from paths shorter than 2.3 nm.

Walls a distance L apart add a rate of about v/L to each mode. This is the mean conductivity with them, taking the terms between branches as unchanged, beside that of an isotopically pure crystal.

| T (K) | Large crystal | L = 10 nm | L = 30 nm | L = 100 nm | L = 1,000 nm | No isotopes |
| --- | --- | --- | --- | --- | --- | --- |
| 100 | 0.625 | 0.366 | 0.456 | 0.537 | 0.611 | 0.633 |
| 300 | 0.343 | 0.290 | 0.314 | 0.331 | 0.342 | 0.345 |
| 600 | 0.278 | 0.259 | 0.269 | 0.274 | 0.277 | 0.278 |

#### Convergence

At 300 K, as means over directions in W/(m K):

| Run | Wave vectors | Range of the constants (Å) | As particles | Between branches | Total |
| --- | --- | --- | --- | --- | --- |
| Main | 405 | 7.04 | 0.176 | 0.167 | 0.343 |
| Coarser mesh | 168 | 7.04 | 0.154 | 0.178 | 0.332 |
| Coarser mesh and shorter range | 168 | 5.78 | 0.169 | 0.176 | 0.345 |

The runs' differences give an error bar on the mean at 300 K. Where the finer mesh gives more, what a mesh misses is taken to go as its spacing.

| Source | Arithmetic | Change (W/(m K)) |
| --- | --- | --- |
| Mesh, carried on to an endless one | (0.343 − 0.332)/(∛(405/168) − 1) | 0.032 |
| Range of the constants | 0.345 − 0.332 | 0.013 |

The root of the sum of their squares is 0.035 W/(m K).

A finite mesh misses the longest sound waves, and relaxation times treat collisions that keep the crystal momentum as if they resisted the flow. Both tend to make the value too low, and leaving out four-phonon scattering and defects makes it too high.

### The polymorph's values

At 300 K the mean is 0.34 ± 0.03 W/(m K). That bar is the mean's alone, and covers the mesh and the range of the third-order constants, but those constants weren't tested against DFT for S299. It doesn't cover the harmonic supercell's size, four-phonon scattering, the shift of frequencies with temperature or defects, which may matter more.

At 300 K S299 conducts 0.397, 0.315 and 0.317 W/(m K) along its conventional axes a, b and c. Half of its particle part comes from mean free paths under 2.3 nm, and grains of 30 nm would bring the mean down to 0.314 W/(m K).

With the force constants interpolated between the supercell's own wave vectors, S299 has imaginary modes down to 0.14i THz, which are left out of any sum that meets them. At q = (0, 1/8, 0) in the conventional cell's reciprocal axes, interpolation gives 0.14i THz, and a supercell that holds that wave vector gives 0.12 THz. So that mode is an artefact of the interpolation. The potential has no spins, so magnetic order, its heat capacity and its coupling to the lattice are left out. In S299 44% of the rms force at 600 K isn't harmonic, so its values at that temperature and above are rough. No separate long-range electric term is added to the phonons, so the splitting of longitudinal from transverse optical modes is missing at Γ and rough near it. The values are for a perfect crystal, and assume that the phase survives at each temperature.

The mesh misses the longest sound waves, which its part of the bar doesn't cover. In other structures that left the conductivity too low as a rule, most of all when cold. The Lorentzian lines also overstate the terms between branches, by up to 2% of the mean at 300 K in a rough test with damped oscillators, and by more when hot.

## Powder patterns and thermal motion of polymorph S299

DFT here is VASP in r²SCAN+rVV10.

The phonons here are calculated in the learned interatomic potential that was used for the structure search.

A powder pattern is how a laboratory would recognise the phase. The lines' places follow from the cell by Bragg's law, λ = 2d sin θ, and their strengths from the structure factor F = Σ f·exp(−2π² g·U·g)·exp(2πi g·r), summed over the atoms. Here g is the reciprocal vector of length 1/d, r an atom's place, U its tensor of mean square displacements, and f its scattering strength. For X-rays f starts at the atomic number and falls with sin θ/λ, and for neutrons it's a fixed length, which doesn't grow with the atomic number. Both come from standard tables for neutral, natural atoms. The wavelength is set to λ = 1.5406 Å (copper Kα₁) throughout.

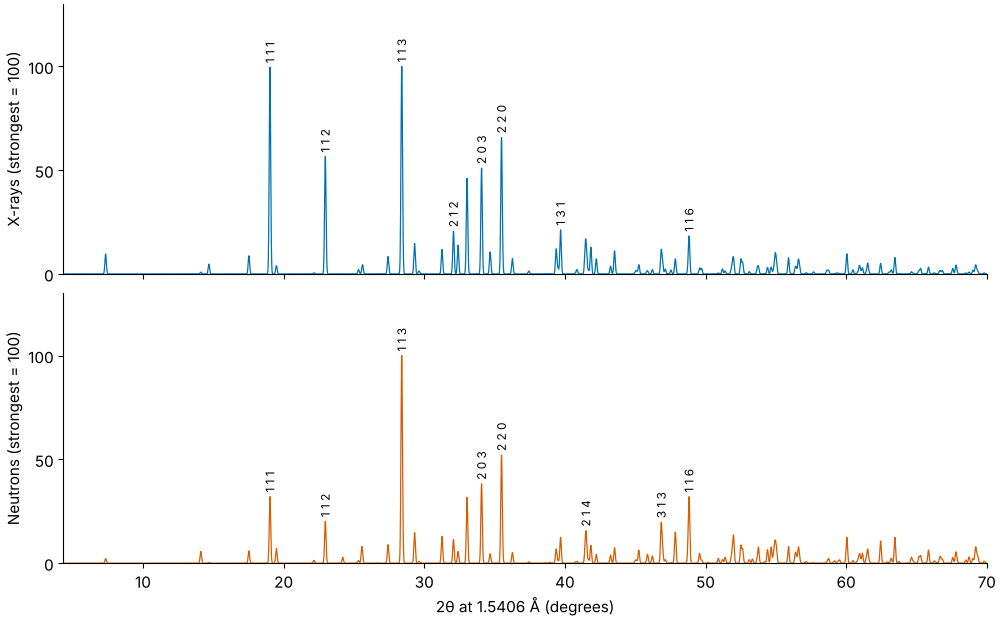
The calculated powder pattern of S299, for X-rays (top) and neutrons (bottom). Lines are given a full width of 0.12°, and some strong peaks are labelled, in the conventional cell of S299, by the reflection that adds the most at their top.

### Polymorph S299

DFT's static cell, in P2_12_12, has a = 6.943, b = 7.327 and c = 11.925 Å, with α = 90.0°, β = 90.0° and γ = 90.0°. The thermal strain comes from the learned potential's phonons in twelve strained cells. To first order it is the elastic compliance times Σ E·γ/V, where E is a mode's energy with its zero-point part, γ its Grüneisen tensor and V the volume. At 300 K that gives 0.31%, 0.29% and 0.87% along a, b and c. The cell then has a = 6.964, b = 7.349 and c = 12.028 Å, with α = 90.0°, β = 90.0° and γ = 90.0°, which is 1.5% larger in volume. The fractional coordinates are left as DFT's.

#### Thermal motion

An atom of mass m has U = Σ E·e·e*/(m·ω²), averaged over the mesh's wave vectors and summed over the branches, where E is a mode's energy with its zero-point part and e the atom's part of its eigenvector. These come from the learned potential's harmonic phonons, on a mesh of 12×12×6. A finite mesh misses a little of the longest waves' motion. At 300 K the distinct sites have the following, in Å², with B = 8π²U for the mean.

| Element and Wyckoff letter | x | y | z | Least U | Middle | Greatest | Mean U | B |
| --- | --- | --- | --- | --- | --- | --- | --- | --- |
| Zn a | 0.0000 | 0.0000 | 0.1802 | 0.0179 | 0.0268 | 0.0317 | 0.0255 | 2.01 |
| Br c | 0.1834 | 0.7993 | 0.0598 | 0.0184 | 0.0267 | 0.0718 | 0.0390 | 3.08 |
| Br c | 0.7200 | 0.3247 | 0.3834 | 0.0188 | 0.0298 | 0.0566 | 0.0351 | 2.77 |
| Br c | 0.2732 | 0.6813 | 0.7142 | 0.0181 | 0.0238 | 0.0633 | 0.0351 | 2.77 |
| Ba a | 0.0000 | 0.0000 | 0.8348 | 0.0183 | 0.0218 | 0.0237 | 0.0213 | 1.68 |
| Eu b | 0.0000 | 0.5000 | 0.5379 | 0.0179 | 0.0276 | 0.0345 | 0.0267 | 2.11 |

| T (K) | Mean U of Zn | Mean U of Br | Mean U of Ba | Mean U of Eu |
| --- | --- | --- | --- | --- |
| 0 | 0.0027 | 0.0033 | 0.0020 | 0.0021 |
| 100 | 0.0090 | 0.0126 | 0.0073 | 0.0091 |
| 200 | 0.0172 | 0.0244 | 0.0143 | 0.0179 |
| 300 | 0.0255 | 0.0364 | 0.0213 | 0.0267 |
| 400 | 0.0339 | 0.0484 | 0.0283 | 0.0355 |
| 600 | 0.0507 | 0.0725 | 0.0424 | 0.0533 |
| 900 | 0.0759 | 0.1087 | 0.0636 | 0.0798 |

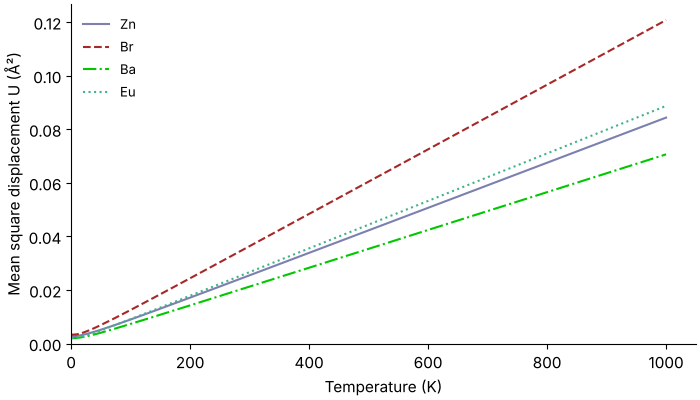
The harmonic mean square displacement along one direction in S299, averaged over directions and over each element's atoms. What remains at 0 K is zero-point motion.

#### The strongest X-ray line, worked through

For 1 1 1, d = 4.6602 Å, so 2θ = 19.03° and sin θ/λ = 0.1073 per Å. Each element's sum is over its atoms in the calculated cell of 18, and holds their phases and thermal factors.

| Element | f (electrons) | Sum, real part | Imaginary part |
| --- | --- | --- | --- |
| Zn | 27.68 | 0.830 | 0.004 |
| Br | 32.13 | 0.058 | 0.105 |
| Ba | 50.63 | 0.996 | −0.001 |
| Eu | 58.03 | 1.898 | 0.003 |

Adding f times each sum gives |F| = 185.5 electrons. The line's strength is |F|² times the number of equivalent reflections, 8, times the Lorentz and polarisation factor (1 + cos²2θ)/(sin²θ·cos θ) = 70.3. Neutrons have the same form without the factor 1 + cos²2θ.

#### Lines

From 2θ = 3.1° to 70°, 129 distinct reflections reach 1% of the strongest for X-rays or for neutrons. Reflections that overlap are listed apart.

| h k l | d (Å) | 2θ (°) | Equivalents | X-ray F (electrons) | X-ray strength (strongest = 100) | Neutron F (fm) | Neutron strength (strongest = 100) |
| --- | --- | --- | --- | --- | --- | --- | --- |
| 0 0 1 | 12.0279 | 7.34 | 2 | 44.2 | 9.8 | 5.0 | 2.8 |
| 0 1 1 | 6.2709 | 14.11 | 4 | 18.3 | 0.9 | 10.7 | 7.2 |
| 1 0 1 | 6.0270 | 14.69 | 4 | 43.6 | 4.7 | 2.7 | 0.4 |
| 1 1 0 | 5.0550 | 17.53 | 4 | 72.0 | 8.9 | 13.5 | 7.4 |
| 1 1 1 | 4.6602 | 19.03 | 8 | 185.5 | 100.0 | 23.9 | 39.4 |
| 0 1 2 | 4.6541 | 19.05 | 4 | 36.6 | 1.9 | 6.2 | 1.3 |
| 1 0 2 | 4.5518 | 19.49 | 4 | 54.3 | 4.1 | 16.4 | 8.9 |
| 0 0 3 | 4.0093 | 22.15 | 2 | 33.3 | 0.6 | 11.7 | 1.8 |
| 1 1 2 | 3.8696 | 22.96 | 8 | 171.2 | 57.7 | 23.1 | 25.6 |
| 0 2 0 | 3.6743 | 24.20 | 2 | 14.4 | 0.1 | 18.1 | 3.6 |
| 0 2 1 | 3.5140 | 25.32 | 4 | 52.0 | 2.2 | 7.7 | 1.2 |
| 2 0 0 | 3.4822 | 25.56 | 2 | 41.7 | 0.7 | 30.8 | 9.2 |
| 1 0 3 | 3.4747 | 25.62 | 4 | 72.9 | 4.2 | 9.4 | 1.7 |
| 1 2 0 | 3.2498 | 27.42 | 4 | 112.6 | 8.6 | 25.7 | 11.3 |
| 1 1 3 | 3.1412 | 28.39 | 8 | 246.8 | 76.7 | 55.9 | 100.0 |
| 1 2 1 | 3.1373 | 28.43 | 8 | 156.3 | 30.7 | 32.0 | 32.6 |
| 2 1 1 | 3.0443 | 29.31 | 8 | 112.8 | 15.0 | 24.9 | 18.7 |
| 2 0 2 | 3.0135 | 29.62 | 4 | 48.7 | 1.4 | 7.9 | 0.9 |
| 1 2 2 | 2.8591 | 31.26 | 8 | 108.5 | 12.1 | 24.8 | 16.4 |
| 2 1 2 | 2.7882 | 32.08 | 8 | 146.6 | 20.8 | 23.7 | 14.2 |
| 1 0 4 | 2.7607 | 32.40 | 4 | 172.8 | 14.2 | 23.9 | 7.1 |
| 0 2 3 | 2.7088 | 33.04 | 4 | 321.8 | 47.1 | 57.8 | 40.2 |
| 2 0 3 | 2.6291 | 34.07 | 4 | 349.9 | 52.0 | 65.3 | 48.4 |
| 1 1 4 | 2.5843 | 34.68 | 8 | 115.1 | 10.8 | 16.1 | 5.7 |
| 2 2 0 | 2.5275 | 35.49 | 4 | 391.4 | 59.6 | 74.0 | 57.7 |
| 1 2 3 | 2.5246 | 35.53 | 8 | 115.2 | 10.3 | 22.9 | 11.0 |
| 2 1 3 | 2.4754 | 36.26 | 8 | 93.5 | 6.5 | 16.8 | 5.7 |
| 2 2 1 | 2.4735 | 36.29 | 8 | 42.5 | 1.3 | 6.8 | 0.9 |
| 0 3 1 | 2.4003 | 37.44 | 4 | 63.8 | 1.4 | 9.3 | 0.8 |
| 0 1 5 | 2.2862 | 39.38 | 4 | 199.0 | 12.2 | 31.5 | 8.7 |
| 3 0 1 | 2.2794 | 39.50 | 4 | 90.0 | 2.5 | 11.5 | 1.1 |
| 1 3 1 | 2.2693 | 39.69 | 8 | 139.1 | 11.8 | 19.8 | 6.8 |
| 0 3 2 | 2.2686 | 39.70 | 4 | 182.2 | 10.1 | 32.5 | 9.1 |
| 1 2 4 | 2.2071 | 40.85 | 8 | 61.6 | 2.2 | 8.1 | 1.1 |
| 3 1 1 | 2.1771 | 41.44 | 8 | 145.1 | 11.6 | 22.0 | 7.7 |
| 2 1 4 | 2.1740 | 41.50 | 8 | 106.1 | 6.2 | 27.8 | 12.3 |
| 1 1 5 | 2.1722 | 41.54 | 8 | 102.9 | 5.8 | 17.3 | 4.8 |
| 3 0 2 | 2.1657 | 41.67 | 4 | 79.9 | 1.7 | 16.1 | 2.1 |
| 1 3 2 | 2.1570 | 41.85 | 8 | 156.2 | 13.2 | 26.3 | 10.8 |
| 2 2 3 | 2.1381 | 42.23 | 8 | 118.4 | 7.4 | 18.6 | 5.3 |
| 0 3 3 | 2.0903 | 43.25 | 4 | 122.3 | 3.8 | 25.8 | 4.9 |
| 3 1 2 | 2.0774 | 43.53 | 8 | 151.8 | 11.4 | 25.4 | 9.5 |
| 0 2 5 | 2.0126 | 45.01 | 4 | 63.2 | 0.9 | 15.0 | 1.6 |
| 3 0 3 | 2.0090 | 45.09 | 4 | 77.3 | 1.4 | 13.5 | 1.2 |
| 1 3 3 | 2.0021 | 45.26 | 8 | 98.4 | 4.4 | 23.5 | 7.5 |
| 2 0 5 | 1.9792 | 45.81 | 4 | 57.4 | 0.7 | 13.6 | 1.2 |
| 2 3 1 | 1.9763 | 45.88 | 8 | 53.4 | 1.3 | 19.2 | 4.9 |
| 3 2 0 | 1.9626 | 46.22 | 4 | 98.8 | 2.1 | 25.9 | 4.4 |
| 3 1 3 | 1.9379 | 46.84 | 8 | 147.1 | 9.1 | 37.8 | 18.3 |
| 3 2 1 | 1.9370 | 46.87 | 8 | 77.7 | 2.5 | 21.6 | 6.0 |
| 0 1 6 | 1.9340 | 46.94 | 4 | 108.3 | 2.4 | 20.3 | 2.6 |
| 1 2 5 | 1.9335 | 46.96 | 8 | 69.3 | 2.0 | 18.7 | 4.5 |
| 1 0 6 | 1.9264 | 47.14 | 4 | 106.1 | 2.3 | 18.0 | 2.1 |
| 2 1 5 | 1.9111 | 47.54 | 8 | 69.3 | 1.9 | 5.8 | 0.4 |
| 2 3 2 | 1.9008 | 47.81 | 8 | 42.1 | 0.7 | 18.0 | 4.0 |
| 0 3 4 | 1.8992 | 47.86 | 4 | 185.7 | 6.9 | 50.8 | 16.0 |
| 3 2 2 | 1.8658 | 48.77 | 8 | 84.9 | 2.8 | 26.4 | 8.4 |
| 1 1 6 | 1.8635 | 48.83 | 8 | 213.6 | 17.4 | 55.1 | 36.4 |
| 3 0 4 | 1.8376 | 49.57 | 4 | 35.0 | 0.2 | 25.9 | 3.9 |
| 0 4 0 | 1.8372 | 49.58 | 2 | 172.3 | 2.7 | 26.8 | 2.1 |
| 1 3 4 | 1.8323 | 49.72 | 8 | 85.1 | 2.7 | 12.8 | 1.9 |
| 2 3 3 | 1.7922 | 50.91 | 8 | 36.9 | 0.5 | 16.0 | 2.9 |
| 3 1 4 | 1.7827 | 51.20 | 8 | 85.2 | 2.5 | 14.2 | 2.2 |
| 1 4 0 | 1.7764 | 51.40 | 4 | 92.3 | 1.4 | 25.3 | 3.5 |
| 3 2 3 | 1.7627 | 51.82 | 8 | 69.2 | 1.6 | 16.1 | 2.8 |
| 0 2 6 | 1.7598 | 51.92 | 4 | 172.2 | 4.9 | 35.8 | 6.9 |
| 1 4 1 | 1.7573 | 52.00 | 8 | 136.1 | 6.1 | 36.4 | 14.3 |
| 4 0 0 | 1.7411 | 52.52 | 2 | 296.6 | 7.1 | 62.6 | 10.4 |
| 2 0 6 | 1.7373 | 52.64 | 4 | 183.4 | 5.4 | 39.2 | 8.1 |
| 4 0 1 | 1.7232 | 53.11 | 4 | 85.3 | 1.1 | 20.0 | 2.1 |
| 0 3 5 | 1.7163 | 53.33 | 4 | 16.8 | 0.0 | 22.4 | 2.6 |
| 1 2 6 | 1.7062 | 53.68 | 8 | 90.2 | 2.5 | 15.4 | 2.4 |
| 1 4 2 | 1.7036 | 53.76 | 8 | 103.4 | 3.3 | 29.9 | 9.1 |
| 3 3 0 | 1.6850 | 54.41 | 4 | 147.1 | 3.2 | 40.6 | 8.3 |
| 4 1 1 | 1.6777 | 54.67 | 8 | 106.3 | 3.3 | 31.4 | 9.8 |
| 0 1 7 | 1.6731 | 54.82 | 4 | 92.5 | 1.3 | 25.3 | 3.2 |
| 4 0 2 | 1.6724 | 54.85 | 4 | 49.0 | 0.4 | 17.2 | 1.5 |
| 3 0 5 | 1.6705 | 54.92 | 4 | 119.6 | 2.1 | 34.2 | 5.8 |
| 0 4 3 | 1.6702 | 54.93 | 4 | 159.1 | 3.7 | 27.8 | 3.8 |
| 3 3 1 | 1.6687 | 54.98 | 8 | 131.1 | 5.0 | 22.9 | 5.2 |
| 2 3 4 | 1.6673 | 55.03 | 8 | 69.8 | 1.4 | 19.2 | 3.6 |
| 1 3 5 | 1.6665 | 55.06 | 8 | 91.9 | 2.4 | 18.2 | 3.3 |
| 3 2 4 | 1.6435 | 55.90 | 8 | 168.7 | 8.0 | 32.6 | 10.2 |
| 4 1 2 | 1.6307 | 56.38 | 8 | 91.3 | 2.3 | 21.8 | 4.5 |
| 3 1 5 | 1.6289 | 56.44 | 8 | 95.0 | 2.5 | 20.0 | 3.8 |
| 2 4 0 | 1.6249 | 56.60 | 4 | 195.3 | 5.2 | 36.7 | 6.3 |
| 1 4 3 | 1.6241 | 56.63 | 8 | 72.7 | 1.4 | 18.3 | 3.1 |
| 3 3 2 | 1.6225 | 56.69 | 8 | 99.3 | 2.7 | 15.3 | 2.2 |
| 4 0 3 | 1.5970 | 57.68 | 4 | 88.0 | 1.0 | 8.1 | 0.3 |
| 4 2 0 | 1.5734 | 58.63 | 4 | 113.2 | 1.6 | 13.5 | 0.8 |
| 2 2 6 | 1.5706 | 58.74 | 8 | 84.3 | 1.8 | 17.6 | 2.7 |
| 3 3 3 | 1.5534 | 59.46 | 8 | 30.4 | 0.2 | 11.0 | 1.1 |
| 0 3 6 | 1.5514 | 59.54 | 4 | 38.5 | 0.2 | 19.5 | 1.7 |
| 2 3 5 | 1.5395 | 60.05 | 8 | 202.7 | 9.8 | 42.7 | 15.7 |
| 1 4 4 | 1.5294 | 60.48 | 8 | 92.9 | 2.0 | 13.4 | 1.5 |
| 4 2 2 | 1.5222 | 60.80 | 8 | 51.0 | 0.6 | 11.9 | 1.2 |
| 1 2 7 | 1.5190 | 60.94 | 8 | 128.0 | 3.8 | 24.6 | 5.1 |
| 3 0 6 | 1.5173 | 61.02 | 4 | 98.3 | 1.1 | 19.6 | 1.6 |
| 1 3 6 | 1.5143 | 61.15 | 8 | 115.2 | 3.0 | 26.9 | 6.0 |
| 2 1 7 | 1.5081 | 61.43 | 8 | 60.5 | 0.8 | 17.8 | 2.6 |
| 2 4 3 | 1.5059 | 61.53 | 8 | 151.2 | 5.2 | 31.3 | 8.1 |
| 0 0 8 | 1.5035 | 61.64 | 2 | 102.1 | 0.6 | 22.9 | 1.1 |
| 3 1 6 | 1.4859 | 62.45 | 8 | 154.2 | 5.2 | 40.8 | 13.5 |
| 3 3 4 | 1.4699 | 63.21 | 8 | 96.1 | 2.0 | 18.6 | 2.8 |
| 4 2 3 | 1.4647 | 63.46 | 8 | 196.2 | 8.1 | 44.6 | 15.8 |
| 0 5 1 | 1.4589 | 63.74 | 4 | 33.4 | 0.1 | 16.1 | 1.0 |
| 1 1 8 | 1.4411 | 64.62 | 8 | 44.2 | 0.4 | 12.0 | 1.1 |
| 3 4 0 | 1.4406 | 64.65 | 4 | 83.2 | 0.7 | 26.0 | 2.6 |
| 1 5 0 | 1.4381 | 64.78 | 4 | 61.0 | 0.4 | 17.5 | 1.2 |
| 3 4 1 | 1.4304 | 65.17 | 8 | 87.7 | 1.5 | 22.1 | 3.7 |
| 1 5 1 | 1.4279 | 65.29 | 8 | 116.4 | 2.7 | 22.3 | 3.8 |
| 2 3 6 | 1.4171 | 65.85 | 8 | 132.0 | 3.4 | 32.6 | 8.0 |
| 4 3 1 | 1.4094 | 66.26 | 8 | 53.3 | 0.5 | 13.3 | 1.3 |
| 3 2 6 | 1.4024 | 66.63 | 8 | 84.8 | 1.4 | 17.1 | 2.2 |
| 3 4 2 | 1.4010 | 66.71 | 8 | 66.7 | 0.8 | 20.6 | 3.1 |
| 1 5 2 | 1.3986 | 66.84 | 8 | 96.1 | 1.7 | 18.3 | 2.5 |
| 4 1 5 | 1.3852 | 67.57 | 8 | 121.8 | 2.7 | 21.7 | 3.4 |
| 4 3 2 | 1.3812 | 67.79 | 8 | 86.7 | 1.4 | 16.7 | 2.0 |
| 3 0 7 | 1.3811 | 67.80 | 4 | 154.6 | 2.2 | 31.5 | 3.6 |
| 3 3 5 | 1.3801 | 67.86 | 8 | 66.5 | 0.8 | 13.0 | 1.2 |
| 5 1 0 | 1.3685 | 68.51 | 4 | 77.7 | 0.5 | 23.3 | 1.9 |
| 1 2 8 | 1.3645 | 68.74 | 8 | 73.5 | 1.0 | 23.0 | 3.7 |
| 5 1 1 | 1.3598 | 69.01 | 8 | 102.6 | 1.9 | 19.7 | 2.7 |
| 5 0 2 | 1.3570 | 69.17 | 4 | 62.3 | 0.3 | 23.6 | 2.0 |
| 2 1 8 | 1.3566 | 69.20 | 8 | 125.4 | 2.8 | 24.9 | 4.4 |
| 3 4 3 | 1.3558 | 69.25 | 8 | 98.2 | 1.7 | 25.9 | 4.7 |
| 0 4 6 | 1.3544 | 69.32 | 4 | 96.1 | 0.8 | 19.3 | 1.3 |
| 1 5 3 | 1.3536 | 69.37 | 8 | 65.5 | 0.7 | 20.1 | 2.8 |
| 2 4 5 | 1.3465 | 69.79 | 8 | 43.4 | 0.3 | 12.4 | 1.1 |

### Limits

As a test, six supercells were drawn from the harmonic phonons' own distribution of displacements, with zero-point motion. This is the rms force that the harmonic constants miss in them, as a share of the whole, at the first of 100, 300 and 600 K where it passes 40%. A large share need not shift an element's mean frequency much.

| T (K) | All atoms of S299 | Zn | Br | Ba | Eu |
| --- | --- | --- | --- | --- | --- |
| 600 | 44% | 44% | 44% | 47% | 42% |

Texture, absorption, anomalous scattering and diffuse scattering are left out. The neutron pattern is the nuclei's alone, with no magnetic lines. Neutrons are strongly absorbed by natural Eu, and that absorption is left out. With the force constants interpolated between the supercell's own wave vectors, S299 has imaginary modes down to 0.14i THz, which are left out of any sum that meets them. At q = (0, 1/8, 0) in the conventional cell's reciprocal axes, interpolation gives 0.14i THz, and a supercell that holds that wave vector gives 0.12 THz. So that mode is an artefact of the interpolation. In S299 44% of the rms force at 600 K isn't harmonic, so its values at that temperature and above are rough. No separate long-range electric term is added to the phonons, so the splitting of longitudinal from transverse optical modes is missing at Γ and rough near it.
